# Simulated properties of Fr5Hg, polymorph S14

Fr5Hg is treated as an alloy, with no charges. A structure search gave the polymorphs and their orderings their names. PET-MAD and PET-OMat are open learned potentials, and are named wherever they're used. These logs supplement a report on the compound, whose other calculations supply the inputs that aren't derived here.

S1, an ordered state of polymorph S14, as partly relaxed in r²SCAN+rVV10 with no U, in fractional coordinates:
P1; a 5.151, b 20.501, c 43.356, α 86.4, β 86.8, γ 84.1
Fr 0.956 0.543 0.000
Fr 0.817 0.807 0.010
Fr 0.356 0.683 0.905
Fr 0.542 0.930 0.908
Fr 0.021 0.808 0.806
Fr 0.797 0.562 0.805
Fr 0.696 0.944 0.707
Fr 0.474 0.691 0.704
Fr 0.883 0.574 0.605
Fr 0.167 0.829 0.607
Fr 0.607 0.711 0.510
Fr 0.827 0.959 0.503
Fr 0.244 0.844 0.403
Fr 0.943 0.584 0.423
Fr 0.435 0.021 0.283
Fr 0.031 0.823 0.277
Fr 0.611 0.708 0.209
Fr 0.227 0.501 0.200
Fr 0.112 0.868 0.145
Fr 0.843 0.652 0.103
Fr 0.062 0.049 0.020
Fr 0.442 0.292 0.003
Fr 0.882 0.173 0.906
Fr 0.082 0.429 0.902
Fr 0.520 0.306 0.805
Fr 0.261 0.058 0.808
Fr 0.197 0.443 0.705
Fr 0.959 0.192 0.704
Fr 0.395 0.075 0.605
Fr 0.645 0.323 0.605
Fr 0.030 0.204 0.501
Fr 0.286 0.450 0.510
Fr 0.728 0.341 0.407
Fr 0.466 0.094 0.399
Fr 0.196 0.454 0.309
Fr 0.834 0.238 0.296
Fr 0.866 0.279 0.186
Fr 0.458 0.070 0.167
Fr 0.709 0.407 0.095
Fr 0.579 0.651 0.330
Hg 0.671 0.554 0.261
Hg 0.511 0.893 0.213
Hg 0.131 0.629 0.266
Hg 0.979 0.966 0.217
Hg 0.923 0.112 0.229
Hg 0.312 0.331 0.243
Hg 0.389 0.184 0.236
Hg 0.763 0.411 0.249
Fr has 2 to 13 neighbours at 3.67–5.19 Å; Hg has 6 to 9 neighbours at 2.97–4.16 Å (uncounted ones from 2.97).

A calculation below may use another cell or other axes, or relax the structure again.

## Powder patterns and thermal motion of polymorph S14

DFT here is VASP in r²SCAN+rVV10.

The potential here is PET-MAD (pet-mad-s v1.6.0), an open one that learned r²SCAN and covers these elements. It has no spin–orbit coupling, and no bar covers that. Fr is given a mass of 223.02, and the heat and damage of radioactive decay are left out.

A powder pattern is how a laboratory would recognise the phase. The lines' places follow from the cell by Bragg's law, λ = 2d sin θ, and their strengths from the structure factor F = Σ f·exp(−2π² g·U·g)·exp(2πi g·r), summed over the atoms. Here g is the reciprocal vector of length 1/d, r an atom's place, U its tensor of mean square displacements, and f its scattering strength. For X-rays f starts at the atomic number and falls with sin θ/λ, and for neutrons it's a fixed length, which doesn't grow with the atomic number. Both come from standard tables for neutral, natural atoms. The wavelength is set to λ = 1.5406 Å (copper Kα₁) throughout.

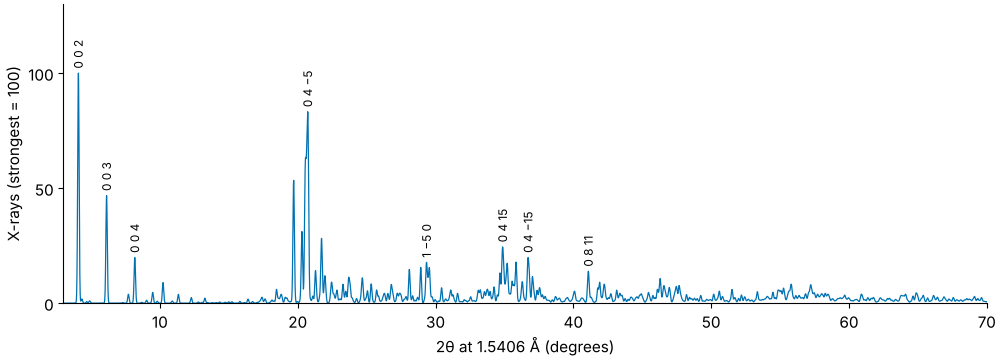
The calculated powder pattern of S14, for X-rays. Lines are given a full width of 0.12°, and some strong peaks are labelled, in the conventional cell of S14, by the reflection that adds the most at their top.

### Polymorph S14

DFT's static cell, in P1, has a = 5.151, b = 20.501 and c = 43.356 Å, with α = 86.4°, β = 86.8° and γ = 84.1°. No thermal expansion could be calculated for it, so that cell is used, and a warm sample's lines would shift.

Its harmonic phonons in PET-MAD aren't all real as interpolated, so no thermal factors are applied, and the lines at high angles are too strong.

#### The strongest X-ray line, worked through

For 0 0 2, d = 21.6080 Å, so 2θ = 4.09° and sin θ/λ = 0.0231 per Å. Each element's sum is over its atoms in the calculated cell of 48, and holds their phases.

| Element | f (electrons) | Sum, real part | Imaginary part |
| --- | --- | --- | --- |
| Hg | 79.73 | −7.725 | 1.045 |
| Fr | 86.59 | −0.871 | −0.463 |

Adding f times each sum gives |F| = 692.6 electrons. The line's strength is |F|² times the number of equivalent reflections, 2, times the Lorentz and polarisation factor (1 + cos²2θ)/(sin²θ·cos θ) = 1570.8.

#### Lines

From 2θ = 3.1° to 70°, 284 distinct reflections reach 1% of the strongest for X-rays. These are the 150 strongest. Reflections that overlap are listed apart.

| h k l | d (Å) | 2θ (°) | Equivalents | X-ray F (electrons) | X-ray strength (strongest = 100) |
| --- | --- | --- | --- | --- | --- |
| 0 0 2 | 21.6080 | 4.09 | 2 | 692.6 | 100.0 |
| 0 1 0 | 20.3587 | 4.34 | 2 | 99.8 | 1.8 |
| 0 1 −2 | 14.4099 | 6.13 | 2 | 149.8 | 2.1 |
| 0 0 3 | 14.4053 | 6.13 | 2 | 695.3 | 44.7 |
| 0 1 −3 | 11.4529 | 7.71 | 2 | 258.3 | 3.9 |
| 0 0 4 | 10.8040 | 8.18 | 2 | 619.0 | 19.9 |
| 0 1 −4 | 9.3240 | 9.48 | 2 | 348.4 | 4.7 |
| 0 0 5 | 8.6432 | 10.23 | 2 | 521.4 | 9.0 |
| 0 1 −5 | 7.7963 | 11.34 | 2 | 378.0 | 3.8 |
| 0 0 6 | 7.2027 | 12.28 | 2 | 309.1 | 2.2 |
| 0 1 −6 | 6.6707 | 13.26 | 2 | 333.4 | 2.2 |
| 0 0 9 | 4.8018 | 18.46 | 2 | 691.7 | 4.7 |
| 1 −1 3 | 4.6442 | 19.09 | 2 | 505.0 | 2.4 |
| 0 1 −9 | 4.6146 | 19.22 | 2 | 472.7 | 2.0 |
| 0 4 −4 | 4.5055 | 19.69 | 2 | 1400.6 | 17.1 |
| 0 4 5 | 4.5004 | 19.71 | 2 | 2039.8 | 36.1 |
| −1 1 4 | 4.3701 | 20.30 | 2 | 1866.7 | 28.4 |
| −1 2 1 | 4.3693 | 20.31 | 2 | 541.9 | 2.4 |
| 0 0 10 | 4.3216 | 20.54 | 2 | 2327.7 | 43.2 |
| 1 3 1 | 4.3087 | 20.60 | 2 | 1737.9 | 23.9 |
| 1 3 0 | 4.2964 | 20.66 | 2 | 1627.3 | 20.8 |
| 1 −1 5 | 4.2918 | 20.68 | 2 | 1582.9 | 19.7 |
| 0 4 −5 | 4.2795 | 20.74 | 2 | 2178.7 | 37.1 |
| 1 3 2 | 4.2785 | 20.74 | 2 | 868.0 | 5.9 |
| 0 4 6 | 4.2741 | 20.77 | 2 | 1790.4 | 25.0 |
| 1 3 3 | 4.2085 | 21.09 | 2 | 633.7 | 3.0 |
| −1 1 5 | 4.1702 | 21.29 | 2 | 1355.8 | 13.6 |
| 1 −1 6 | 4.0873 | 21.73 | 2 | 1920.9 | 26.2 |
| 0 4 7 | 4.0429 | 21.97 | 2 | 1016.5 | 7.2 |
| 1 3 −3 | 4.0315 | 22.03 | 2 | 661.9 | 3.0 |
| −1 1 6 | 3.9618 | 22.42 | 2 | 915.7 | 5.6 |
| 1 −2 5 | 3.9501 | 22.49 | 2 | 921.9 | 5.6 |
| 0 0 11 | 3.9287 | 22.61 | 2 | 738.8 | 3.6 |
| 1 3 −4 | 3.8890 | 22.85 | 2 | 712.0 | 3.2 |
| 0 4 8 | 3.8156 | 23.29 | 2 | 817.4 | 4.1 |
| 1 −2 6 | 3.7854 | 23.48 | 2 | 908.4 | 5.0 |
| −1 1 7 | 3.7531 | 23.69 | 2 | 1233.2 | 9.0 |
| 0 5 −4 | 3.7398 | 23.77 | 2 | 934.4 | 5.1 |
| 1 3 −5 | 3.7325 | 23.82 | 2 | 743.4 | 3.2 |
| 1 2 8 | 3.7118 | 23.95 | 2 | 599.8 | 2.1 |
| 1 −2 7 | 3.6141 | 24.61 | 2 | 606.1 | 2.0 |
| 0 5 −5 | 3.6044 | 24.68 | 2 | 1080.2 | 6.3 |
| 0 4 9 | 3.5975 | 24.73 | 2 | 736.5 | 2.9 |
| −1 1 8 | 3.5500 | 25.06 | 2 | 931.6 | 4.6 |
| 1 2 9 | 3.5143 | 25.32 | 2 | 1019.9 | 5.4 |
| 0 1 −12 | 3.5118 | 25.34 | 2 | 772.8 | 3.1 |
| 0 5 −6 | 3.4603 | 25.72 | 2 | 1036.6 | 5.3 |
| 1 −2 8 | 3.4421 | 25.86 | 2 | 723.7 | 2.6 |
| 0 4 10 | 3.3919 | 26.25 | 2 | 706.1 | 2.4 |
| −1 1 9 | 3.3563 | 26.54 | 2 | 843.0 | 3.3 |
| 1 2 10 | 3.3254 | 26.79 | 2 | 1219.2 | 6.8 |
| 0 5 −7 | 3.3126 | 26.89 | 2 | 835.9 | 3.2 |
| 1 −2 9 | 3.2736 | 27.22 | 2 | 877.4 | 3.4 |
| 0 1 −13 | 3.2513 | 27.41 | 2 | 764.5 | 2.5 |
| 1 3 −8 | 3.2411 | 27.50 | 2 | 805.8 | 2.8 |
| 0 4 11 | 3.2003 | 27.86 | 2 | 763.1 | 2.4 |
| −1 1 10 | 3.1740 | 28.09 | 2 | 838.9 | 2.9 |
| 1 3 10 | 3.1738 | 28.09 | 2 | 1548.1 | 9.9 |
| 1 2 11 | 3.1472 | 28.34 | 2 | 881.4 | 3.2 |
| 1 3 −9 | 3.0840 | 28.93 | 2 | 1982.8 | 15.3 |
| 1 −5 0 | 3.0422 | 29.33 | 2 | 1960.2 | 14.5 |
| 1 −5 1 | 3.0319 | 29.44 | 2 | 1149.8 | 4.9 |
| 0 1 −14 | 3.0263 | 29.49 | 2 | 835.8 | 2.6 |
| 0 4 12 | 3.0229 | 29.53 | 2 | 796.1 | 2.4 |
| 1 3 11 | 3.0195 | 29.56 | 2 | 1600.8 | 9.5 |
| 1 3 −10 | 2.9341 | 30.44 | 2 | 1324.5 | 6.1 |
| 1 4 −9 | 2.8713 | 31.12 | 2 | 764.5 | 1.9 |
| 0 1 −15 | 2.8302 | 31.59 | 2 | 1046.3 | 3.5 |
| −1 6 1 | 2.7047 | 33.09 | 2 | 1065.0 | 3.3 |
| −1 6 2 | 2.6921 | 33.25 | 2 | 1295.1 | 4.8 |
| −1 6 3 | 2.6696 | 33.54 | 2 | 1165.4 | 3.8 |
| 0 1 −16 | 2.6577 | 33.70 | 2 | 1097.6 | 3.4 |
| −1 6 4 | 2.6377 | 33.96 | 2 | 838.5 | 1.9 |
| 1 7 3 | 2.6374 | 33.96 | 2 | 908.2 | 2.3 |
| 1 7 4 | 2.6158 | 34.25 | 2 | 1534.6 | 6.3 |
| 1 7 5 | 2.5855 | 34.67 | 2 | 1805.8 | 8.6 |
| −1 5 9 | 2.5854 | 34.67 | 2 | 1261.9 | 4.2 |
| 2 1 1 | 2.5747 | 34.82 | 2 | 1328.8 | 4.6 |
| 0 4 −14 | 2.5745 | 34.82 | 2 | 1245.7 | 4.0 |
| 0 4 15 | 2.5714 | 34.86 | 2 | 1785.7 | 8.3 |
| 2 1 0 | 2.5705 | 34.88 | 2 | 1100.4 | 3.1 |
| 2 1 2 | 2.5699 | 34.88 | 2 | 1335.6 | 4.6 |
| −1 1 14 | 2.5653 | 34.95 | 2 | 1531.2 | 6.0 |
| 1 7 −3 | 2.5652 | 34.95 | 2 | 1112.4 | 3.2 |
| 2 1 −1 | 2.5573 | 35.06 | 2 | 944.3 | 2.3 |
| 2 1 3 | 2.5561 | 35.08 | 2 | 1088.6 | 3.0 |
| 0 8 1 | 2.5491 | 35.18 | 2 | 1836.7 | 8.6 |
| 1 7 6 | 2.5472 | 35.20 | 2 | 1034.9 | 2.7 |
| 0 8 0 | 2.5448 | 35.24 | 2 | 1479.1 | 5.5 |
| 1 7 −4 | 2.5231 | 35.55 | 2 | 1828.7 | 8.3 |
| 1 −1 15 | 2.5145 | 35.68 | 2 | 1524.3 | 5.7 |
| 0 1 −17 | 2.5049 | 35.82 | 2 | 997.7 | 2.4 |
| −1 5 10 | 2.5033 | 35.84 | 2 | 1724.9 | 7.3 |
| 1 7 7 | 2.5022 | 35.86 | 2 | 1494.1 | 5.4 |
| 2 2 −3 | 2.4763 | 36.25 | 2 | 1028.0 | 2.5 |
| 1 −5 10 | 2.4723 | 36.31 | 2 | 1666.4 | 6.6 |
| 0 4 −15 | 2.4476 | 36.69 | 2 | 1819.1 | 7.7 |
| 2 2 6 | 2.4467 | 36.70 | 2 | 1615.9 | 6.1 |
| 0 4 16 | 2.4448 | 36.73 | 2 | 1357.5 | 4.3 |
| −1 1 15 | 2.4412 | 36.79 | 2 | 1348.6 | 4.2 |
| 2 2 −4 | 2.4398 | 36.81 | 2 | 1653.7 | 6.3 |
| 2 −2 1 | 2.4259 | 37.03 | 2 | 1638.2 | 6.1 |
| 2 −2 0 | 2.4251 | 37.04 | 2 | 964.9 | 2.1 |
| 2 2 7 | 2.4053 | 37.36 | 2 | 1192.8 | 3.2 |
| 1 −1 16 | 2.3943 | 37.53 | 2 | 1401.5 | 4.3 |
| 1 −5 11 | 2.3901 | 37.60 | 2 | 1142.9 | 2.9 |
| 0 1 −18 | 2.3686 | 37.96 | 2 | 1040.6 | 2.3 |
| 0 8 10 | 2.2502 | 40.04 | 2 | 1125.9 | 2.4 |
| 0 1 −19 | 2.2463 | 40.11 | 2 | 1233.4 | 2.9 |
| 0 8 −9 | 2.1969 | 41.05 | 2 | 1772.2 | 5.7 |
| 0 8 11 | 2.1942 | 41.10 | 2 | 2098.8 | 7.9 |
| 0 0 20 | 2.1608 | 41.77 | 2 | 1770.2 | 5.5 |
| 2 6 2 | 2.1543 | 41.90 | 2 | 1451.7 | 3.6 |
| 2 6 1 | 2.1539 | 41.91 | 2 | 1332.7 | 3.1 |
| 0 8 −10 | 2.1397 | 42.20 | 2 | 1390.9 | 3.3 |
| −2 2 9 | 2.1359 | 42.28 | 2 | 1348.5 | 3.1 |
| 2 −4 6 | 2.1147 | 42.72 | 2 | 1072.9 | 1.9 |
| 2 −2 11 | 2.0954 | 43.14 | 2 | 1697.6 | 4.7 |
| 2 6 −6 | 2.0158 | 44.93 | 2 | 1135.9 | 1.9 |
| 1 3 20 | 1.9941 | 45.45 | 2 | 1186.9 | 2.0 |
| 1 7 16 | 1.9678 | 46.09 | 2 | 1669.4 | 3.9 |
| 2 2 −13 | 1.9596 | 46.29 | 2 | 2020.8 | 5.6 |
| −1 9 5 | 1.9591 | 46.31 | 2 | 1578.7 | 3.4 |
| 2 6 11 | 1.9503 | 46.53 | 2 | 1435.1 | 2.8 |
| 1 3 −19 | 1.9481 | 46.58 | 2 | 1649.2 | 3.7 |
| 1 7 −14 | 1.9348 | 46.92 | 2 | 1441.2 | 2.8 |
| 1 −9 5 | 1.9324 | 46.99 | 2 | 1703.4 | 3.9 |
| −2 6 4 | 1.9190 | 47.33 | 2 | 1454.6 | 2.8 |
| 1 3 21 | 1.9154 | 47.43 | 2 | 1415.8 | 2.6 |
| 2 2 16 | 1.9132 | 47.48 | 2 | 1574.1 | 3.2 |
| 2 6 12 | 1.9120 | 47.52 | 2 | 1268.5 | 2.1 |
| 2 6 −9 | 1.9060 | 47.67 | 2 | 1448.8 | 2.7 |
| 2 −6 5 | 1.9059 | 47.68 | 2 | 1240.5 | 2.0 |
| 2 −6 6 | 1.8862 | 48.21 | 2 | 1337.3 | 2.3 |
| 2 2 −15 | 1.8483 | 49.26 | 2 | 1341.5 | 2.2 |
| 1 11 1 | 1.8026 | 50.60 | 2 | 1498.2 | 2.5 |
| −1 5 20 | 1.7728 | 51.51 | 2 | 2112.1 | 4.8 |
| 1 −5 20 | 1.7507 | 52.21 | 2 | 1468.0 | 2.3 |
| 3 1 2 | 1.7161 | 53.34 | 2 | 1562.6 | 2.4 |
| 1 11 11 | 1.6828 | 54.48 | 2 | 1861.4 | 3.3 |
| 0 12 6 | 1.6730 | 54.83 | 2 | 1893.6 | 3.4 |
| −1 9 15 | 1.6657 | 55.09 | 2 | 1489.9 | 2.1 |
| 0 12 −4 | 1.6614 | 55.24 | 2 | 1876.4 | 3.3 |
| 2 10 7 | 1.6516 | 55.60 | 2 | 1594.5 | 2.3 |
| 0 8 −19 | 1.6494 | 55.68 | 2 | 1423.0 | 1.8 |
| 0 8 21 | 1.6472 | 55.76 | 2 | 1509.1 | 2.1 |
| 1 −9 15 | 1.6177 | 56.87 | 2 | 1488.4 | 1.9 |
| 3 5 −3 | 1.6091 | 57.20 | 2 | 1556.5 | 2.1 |
| 3 5 7 | 1.6064 | 57.31 | 2 | 1549.4 | 2.0 |
| 3 1 12 | 1.5819 | 58.28 | 2 | 1593.1 | 2.1 |

### Limits

Texture, absorption, anomalous scattering and diffuse scattering are left out. The peaks' angles have no error bar, since PET-MAD's relaxed structure is too far from DFT's for their lines to be compared. No thermal factors or expansion could be calculated for S14, since too many of its interpolated phonons in PET-MAD are imaginary. Neutrons are strongly absorbed by natural Hg, and that absorption is left out. No neutron scattering length is tabulated for Fr in pymatgen, so there is no neutron pattern.
